# Simulated properties of Sc2Ti3Si3H30, polymorph F2

The nominal charges in Sc2Ti3Si3H30 are Sc +3, Ti +4, Si +4 and H -1. A structure search gave the polymorphs and their orderings their names. “The learned potential” is the interatomic potential of that search. Our DFT code, like VASP, is a plane-wave DFT code. These logs supplement a report on the compound, whose other calculations supply the inputs that aren't derived here.

F2-1, one ordering of polymorph F2, as relaxed in r²SCAN+rVV10 with no U, in fractional coordinates:
P1; a 4.577, b 5.457, c 17.092, α 88.2, β 83.3, γ 65.2
Sc 0.479 0.677 0.461
Sc 0.932 0.872 0.342
Ti 0.210 0.266 0.401
Ti 0.024 0.488 0.572
Ti 0.745 0.092 0.520
Si 0.752 0.333 0.070
Si 0.397 0.012 0.264
Si 0.542 0.388 0.649
H 0.924 0.577 0.810
H 0.349 0.171 0.190
H 0.314 0.558 0.371
H 0.413 0.168 0.608
H 0.251 0.811 0.243
H 0.883 0.366 0.488
H 0.839 0.558 0.371
H 0.283 0.943 0.770
H 0.118 0.980 0.758
H 0.465 0.207 0.891
H 0.909 0.397 0.996
H 0.181 0.727 0.947
H 0.521 0.216 0.311
H 0.077 0.992 0.434
H 0.761 0.811 0.243
H 0.247 0.820 0.928
H 0.719 0.525 0.134
H 0.700 0.589 0.663
H 0.028 0.216 0.311
H 0.825 0.523 0.836
H 0.361 0.366 0.488
H 0.589 0.992 0.434
H 0.573 0.258 0.727
H 0.951 0.054 0.094
H 0.926 0.169 0.608
H 0.631 0.096 0.888
H 0.658 0.788 0.549
H 0.111 0.788 0.549
H 0.170 0.589 0.663
H 0.427 0.359 0.057
Sc has 8 H at 1.97–2.14 Å; Ti has 8 H at 1.86–2.04 Å; Si has 4 or 5 H at 1.48–1.74 Å; H–H contacts of 0.74–0.75 Å.
By those neighbours, the Sc polyhedra share edges with one another and form chains; the Ti polyhedra share edges with one another and form sheets; no two Si share an anion. All the bonds between cations and anions together form isolated groups and sheets.

A calculation below may use another cell or other axes, or relax the structure again.

## Magnetism of Sc2Ti3Si3H30, polymorph F2

These runs are our DFT code's, and start from VASP's structure. Unless another functional is named they are based on r²SCAN, with a Hubbard U where the polymorph has one.

These runs look for the magnetic ground state. They fix a Hubbard U, try several fillings of the open shells, and go on to compare spin orders where there are any to compare.

Starting structure, polymorph F2 (state F2-1), as r²SCAN+rVV10 relaxed it
atoms  volume (Å³ an atom)
38     10.131

The state that goes on, after relaxation of the cell and atoms in r²SCAN+D4, polymorph F2
state    atoms  volume (Å³ an atom)  space group  E (eV)        gap (eV)  moments (μB)
start 1  38     10.202               P1           -14198.52493  0.0       Ti -0.34,-0.42,+0.42

The primitive cell to which the supercells and wavevectors below refer, and its spins, polymorph F2
a =   4.5711   0.0096  -0.0008  (Å; length 4.571)
b =   2.2944   4.9740   0.0014  (Å; length 5.478)
c =   1.9803  -0.2653  17.0671  (Å; length 17.184)
element  fractional position   moment (μB)
Ti       0.2121 0.2670 0.3987  -0.34
Ti       0.0256 0.4918 0.5731  -0.42
Ti       0.7429 0.0955 0.5207  +0.42

Heisenberg fit, E = −Σ J s·s′ over pairs of unit spins within 13.5 Å, polymorph F2: 12 orders, rms energy 22.681 meV, rms miss of an order that is left out 22.585 meV
pair   distance (Å)  pairs a cell  J (meV)         error (meV)
Ti–Ti  3.12–3.23     6             not determined
Ti–Ti  4.57–4.59     4             not determined
Ti–Ti  5.41–5.57     12            not determined
Ti–Ti  6.21–6.21     1             not determined
Ti–Ti  6.47–6.48     2             not determined
Ti–Ti  6.98–7.16     4             not determined
Ti–Ti  7.21–7.23     3             not determined
Ti–Ti  7.69–7.73     2             not determined
Ti–Ti  8.32–8.48     12            not determined
Ti–Ti  9.14–9.14     3             not determined
Ti–Ti  9.35–9.35     1             not determined
Ti–Ti  9.56–9.68     8             not determined
Ti–Ti  9.94–9.94     3             not determined
Ti–Ti  10.22–10.40   3             not determined
Ti–Ti  10.42–10.57   3             not determined
Ti–Ti  10.92–11.08   8             not determined
Ti–Ti  11.25–11.41   3             not determined
Ti–Ti  11.47–11.66   8             not determined
Ti–Ti  12.13–12.31   4             not determined
Ti–Ti  12.43–12.48   8             not determined
Ti–Ti  12.95–13.10   5             not determined
Ti–Ti  13.24–13.29   2             not determined
Ti–Ti  13.48–13.48   3             not determined

No Monte Carlo for polymorph F2, as the fit doesn't determine the couplings: it misses an order that is left out by over two fifths of the rms energy
range of the orders' energies, a spin, over k_B (K): 336

The lowest order after its own relaxation in r²SCAN+D4, polymorph F2
state         atoms  volume (Å³ an atom)  space group  E (eV)        gap (eV)  moments (μB)
lowest order  38     10.202               P1           -14198.52493  0.0       Ti +0.34,+0.42,-0.42



Our DFT code, the lowest of the runs with spin–orbit coupling, polymorph F2. Fully relativistic potentials give this energy a zero of its own
Magnetization: |M| = 0.4442 μB,  M = (+0.0003, +0.3146, +0.3135) μB
E sigma→0 (E₀):  -14192.784176 eV

Our DFT code, HSE06+D4, polymorph F2: the lowest order once more, with slower mixing, since none of the final hybrid runs ended in it, but for the one started with parallel spins. It is on the structure that r²SCAN+D4 relaxed, at 500 eV and on a 3×3×1 k-mesh
Crystal: 38 atoms, lattice volume = 387.685 Å³
Magnetization: 0.0000 μB (50.0000 up, 50.0000 down)
Absolute magnetization: 2.8527 μB (∫|ρ↑−ρ↓|, with the PAW one-centre terms)
E sigma→0 (E₀):  -14165.479797 eV
gap on that mesh (eV): 0.405
element  moment in r²SCAN (μB)  in HSE06 (μB)
Ti       +0.34                  +0.42
Ti       +0.42                  +0.18
Ti       -0.42                  -0.59

### Limits

An order is the lowest only among the collinear ones that were tried, and on the one state of the open shells that they started from. Any temperature is for classical spins with fitted couplings. For an open f shell that isn't half filled, those leave out the shell's large anisotropy, and the temperature is no prediction.

## Powder patterns and thermal motion of polymorph F2

DFT here is VASP in r²SCAN+rVV10.

The phonons here are calculated in the learned interatomic potential that was used for the structure search.

A powder pattern is how a laboratory would recognise the phase. The lines' places follow from the cell by Bragg's law, λ = 2d sin θ, and their strengths from the structure factor F = Σ f·exp(−2π² g·U·g)·exp(2πi g·r), summed over the atoms. Here g is the reciprocal vector of length 1/d, r an atom's place, U its tensor of mean square displacements, and f its scattering strength. For X-rays f starts at the atomic number and falls with sin θ/λ, and for neutrons it's a fixed length, which doesn't grow with the atomic number. Both come from standard tables for neutral, natural atoms. The wavelength is set to λ = 1.5406 Å (copper Kα₁) throughout.

Polymorph F2's values are those of ordering F2-1 (P1, 38 atoms) alone. It stands for 97% of the weight at 300 K, which is its own and that of any other orderings that weren't calculated and are assigned to it. It is periodic, so disorder among the sites isn't included.

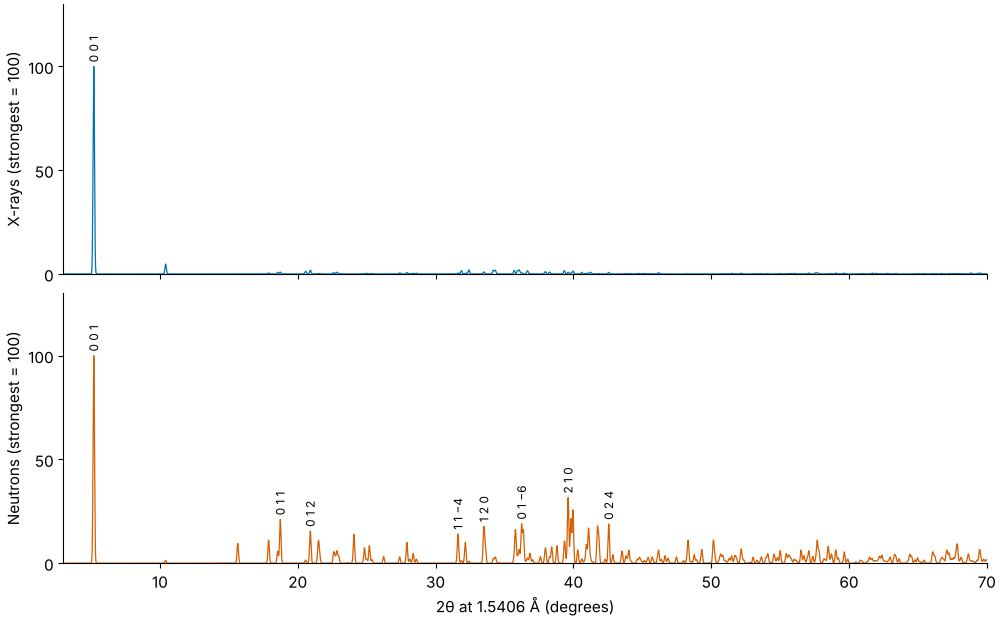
The calculated powder pattern of F2, for X-rays (top) and neutrons (bottom). Lines are given a full width of 0.12°, and some strong peaks are labelled, in the conventional cell of F2, by the reflection that adds the most at their top.

### Polymorph F2

DFT's static cell, in P1, has a = 4.577, b = 5.457 and c = 17.092 Å, with α = 88.2°, β = 83.3° and γ = 65.2°. No thermal expansion could be calculated for it, so that cell is used, and a warm sample's lines would shift.

Its harmonic phonons in the learned potential aren't all real as interpolated, so no thermal factors are applied, and the lines at high angles are too strong.

#### The strongest X-ray line, worked through

For 0 0 1, d = 16.9732 Å, so 2θ = 5.20° and sin θ/λ = 0.0295 per Å. Each element's sum is over its atoms in the calculated cell of 38, and holds their phases.

| Element | f (electrons) | Sum, real part | Imaginary part |
| --- | --- | --- | --- |
| H | 0.99 | −2.274 | −1.564 |
| Si | 13.79 | 0.225 | 0.618 |
| Sc | 20.68 | −1.516 | 1.082 |
| Ti | 21.69 | −2.702 | 0.021 |

Adding f times each sum gives |F| = 94.0 electrons. The line's strength is |F|² times the number of equivalent reflections, 2, times the Lorentz and polarisation factor (1 + cos²2θ)/(sin²θ·cos θ) = 968.0. Neutrons have the same form without the factor 1 + cos²2θ.

#### Lines

From 2θ = 3.1° to 70°, 208 distinct reflections reach 1% of the strongest for X-rays or for neutrons. These are the 150 strongest. Reflections that overlap are listed apart.

| h k l | d (Å) | 2θ (°) | Equivalents | X-ray F (electrons) | X-ray strength (strongest = 100) | Neutron F (fm) | Neutron strength (strongest = 100) |
| --- | --- | --- | --- | --- | --- | --- | --- |
| 0 0 1 | 16.9732 | 5.20 | 2 | 94.0 | 100.0 | 21.6 | 100.0 |
| 0 0 2 | 8.4866 | 10.42 | 2 | 41.2 | 4.8 | 4.9 | 1.3 |
| 0 0 3 | 5.6577 | 15.65 | 2 | 6.3 | 0.0 | 20.0 | 9.5 |
| 0 1 0 | 4.9545 | 17.89 | 2 | 22.5 | 0.5 | 24.6 | 11.1 |
| 0 1 −1 | 4.7801 | 18.55 | 2 | 30.4 | 0.8 | 18.2 | 5.7 |
| 0 1 1 | 4.7323 | 18.74 | 2 | 32.4 | 0.9 | 35.4 | 21.0 |
| 0 1 2 | 4.2443 | 20.91 | 2 | 47.0 | 1.5 | 33.7 | 15.4 |
| 1 1 0 | 4.1344 | 21.48 | 2 | 9.4 | 0.1 | 19.2 | 4.7 |
| 1 0 0 | 4.1295 | 21.50 | 2 | 9.8 | 0.1 | 17.3 | 3.9 |
| 1 0 1 | 4.1211 | 21.55 | 2 | 14.9 | 0.1 | 17.5 | 3.9 |
| 1 1 1 | 4.1104 | 21.60 | 2 | 10.0 | 0.1 | 13.2 | 2.2 |
| 1 1 −1 | 3.9296 | 22.61 | 2 | 34.2 | 0.7 | 20.8 | 5.1 |
| 1 0 −1 | 3.9120 | 22.71 | 2 | 10.9 | 0.1 | 15.9 | 2.9 |
| 1 0 2 | 3.8906 | 22.84 | 2 | 38.8 | 0.8 | 22.5 | 5.8 |
| 1 1 2 | 3.8687 | 22.97 | 2 | 20.7 | 0.2 | 17.6 | 3.5 |
| 0 1 3 | 3.6933 | 24.08 | 2 | 9.8 | 0.0 | 36.7 | 13.9 |
| 1 1 −2 | 3.5815 | 24.84 | 2 | 17.3 | 0.1 | 27.6 | 7.4 |
| 1 0 −2 | 3.5581 | 25.01 | 2 | 26.7 | 0.3 | 14.1 | 1.9 |
| 1 0 3 | 3.5314 | 25.20 | 2 | 9.8 | 0.0 | 29.8 | 8.4 |
| 0 0 5 | 3.3946 | 26.23 | 2 | 8.0 | 0.0 | 19.2 | 3.2 |
| 0 1 −4 | 3.2530 | 27.40 | 2 | 38.2 | 0.6 | 19.1 | 2.9 |
| 0 1 4 | 3.1935 | 27.92 | 2 | 21.1 | 0.2 | 25.0 | 4.9 |
| 1 1 −3 | 3.1927 | 27.92 | 2 | 37.2 | 0.5 | 25.7 | 5.1 |
| 1 0 −3 | 3.1691 | 28.14 | 2 | 25.4 | 0.2 | 15.9 | 1.9 |
| 1 0 4 | 3.1426 | 28.38 | 2 | 32.1 | 0.4 | 24.7 | 4.6 |
| 1 1 4 | 3.1175 | 28.61 | 2 | 32.6 | 0.4 | 16.0 | 1.9 |
| 0 0 6 | 2.8289 | 31.60 | 2 | 15.3 | 0.1 | 24.3 | 3.6 |
| 1 1 −4 | 2.8263 | 31.63 | 2 | 20.9 | 0.1 | 33.8 | 7.0 |
| 0 1 −5 | 2.8251 | 31.65 | 2 | 32.0 | 0.3 | 26.0 | 4.1 |
| 1 0 5 | 2.7814 | 32.16 | 2 | 25.1 | 0.2 | 40.7 | 9.9 |
| 1 1 5 | 2.7592 | 32.42 | 2 | 85.4 | 2.0 | 12.5 | 0.9 |
| 1 2 0 | 2.6741 | 33.48 | 2 | 36.5 | 0.3 | 37.1 | 7.6 |
| 1 −1 1 | 2.6721 | 33.51 | 2 | 52.2 | 0.7 | 31.9 | 5.6 |
| 1 −1 0 | 2.6702 | 33.53 | 2 | 7.9 | 0.0 | 31.5 | 5.5 |
| 1 2 1 | 2.6634 | 33.62 | 2 | 16.3 | 0.1 | 35.3 | 6.8 |
| 1 2 −1 | 2.6202 | 34.19 | 2 | 86.2 | 1.8 | 20.7 | 2.3 |
| 1 −1 2 | 2.6101 | 34.33 | 2 | 85.8 | 1.7 | 23.0 | 2.8 |
| 1 2 −2 | 2.5125 | 35.71 | 2 | 87.3 | 1.7 | 22.8 | 2.6 |
| 1 1 −5 | 2.5062 | 35.80 | 2 | 7.7 | 0.0 | 56.6 | 15.6 |
| 1 −1 3 | 2.4963 | 35.95 | 2 | 82.2 | 1.4 | 24.6 | 2.9 |
| −1 1 2 | 2.4884 | 36.06 | 2 | 5.3 | 0.0 | 32.2 | 5.0 |
| 1 0 −5 | 2.4878 | 36.07 | 2 | 95.1 | 1.9 | 16.8 | 1.4 |
| 0 2 0 | 2.4772 | 36.23 | 2 | 9.5 | 0.0 | 19.9 | 1.9 |
| 0 1 −6 | 2.4766 | 36.24 | 2 | 52.3 | 0.6 | 58.7 | 16.5 |
| 1 2 3 | 2.4689 | 36.36 | 2 | 15.4 | 0.0 | 27.4 | 3.6 |
| 1 0 6 | 2.4677 | 36.38 | 2 | 5.8 | 0.0 | 50.3 | 12.0 |
| 1 1 6 | 2.4489 | 36.67 | 2 | 83.9 | 1.4 | 22.0 | 2.3 |
| 0 1 6 | 2.4371 | 36.85 | 2 | 13.3 | 0.0 | 31.9 | 4.7 |
| 0 0 7 | 2.4247 | 37.05 | 2 | 17.8 | 0.1 | 19.0 | 1.7 |
| 0 2 −2 | 2.3900 | 37.60 | 2 | 14.2 | 0.0 | 26.7 | 3.2 |
| 1 2 −3 | 2.3695 | 37.94 | 2 | 65.1 | 0.8 | 30.8 | 4.2 |
| 0 2 2 | 2.3662 | 38.00 | 2 | 50.4 | 0.5 | 31.7 | 4.4 |
| 1 −1 4 | 2.3499 | 38.27 | 2 | 68.5 | 0.9 | 26.2 | 3.0 |
| −1 1 3 | 2.3407 | 38.43 | 2 | 17.2 | 0.1 | 42.8 | 7.9 |
| 1 2 4 | 2.3186 | 38.81 | 2 | 10.7 | 0.0 | 44.7 | 8.4 |
| 2 1 1 | 2.2881 | 39.35 | 2 | 95.2 | 1.6 | 45.1 | 8.4 |
| 0 2 −3 | 2.2850 | 39.40 | 2 | 13.3 | 0.0 | 30.1 | 3.7 |
| 2 1 0 | 2.2730 | 39.62 | 2 | 71.4 | 0.9 | 88.1 | 31.6 |
| 2 1 2 | 2.2623 | 39.81 | 2 | 50.3 | 0.4 | 72.5 | 21.2 |
| 0 2 3 | 2.2538 | 39.97 | 2 | 90.8 | 1.4 | 79.7 | 25.4 |
| 1 1 −6 | 2.2350 | 40.32 | 2 | 24.5 | 0.1 | 40.2 | 6.4 |
| 1 0 7 | 2.2027 | 40.94 | 2 | 34.4 | 0.2 | 47.4 | 8.6 |
| 0 1 −7 | 2.1941 | 41.11 | 2 | 50.4 | 0.4 | 65.6 | 16.4 |
| 1 −1 5 | 2.1892 | 41.20 | 2 | 7.6 | 0.0 | 24.1 | 2.2 |
| 0 1 7 | 2.1620 | 41.74 | 2 | 26.3 | 0.1 | 65.8 | 16.0 |
| 0 2 −4 | 2.1570 | 41.85 | 2 | 5.6 | 0.0 | 54.1 | 10.8 |
| 2 1 −2 | 2.1346 | 42.31 | 2 | 9.4 | 0.0 | 22.7 | 1.9 |
| 0 2 4 | 2.1222 | 42.57 | 2 | 72.4 | 0.8 | 68.3 | 16.7 |
| 0 0 8 | 2.1217 | 42.58 | 2 | 6.5 | 0.0 | 24.8 | 2.2 |
| 2 1 4 | 2.1081 | 42.86 | 2 | 10.5 | 0.0 | 33.8 | 4.0 |
| 2 0 1 | 2.0781 | 43.52 | 2 | 13.0 | 0.0 | 30.7 | 3.2 |
| 2 2 1 | 2.0766 | 43.55 | 2 | 13.1 | 0.0 | 29.0 | 2.9 |
| 2 0 0 | 2.0648 | 43.81 | 2 | 12.0 | 0.0 | 30.7 | 3.2 |
| 2 2 2 | 2.0552 | 44.02 | 2 | 33.7 | 0.2 | 42.8 | 6.2 |
| 2 0 −1 | 2.0224 | 44.78 | 2 | 39.9 | 0.2 | 26.6 | 2.3 |
| 1 0 −7 | 1.9947 | 45.43 | 2 | 35.0 | 0.2 | 26.5 | 2.2 |
| 0 2 5 | 1.9835 | 45.70 | 2 | 27.7 | 0.1 | 28.1 | 2.5 |
| 1 1 8 | 1.9674 | 46.10 | 2 | 23.1 | 0.1 | 24.3 | 1.8 |
| 0 1 −8 | 1.9637 | 46.19 | 2 | 70.0 | 0.6 | 39.7 | 4.9 |
| 2 0 −2 | 1.9560 | 46.38 | 2 | 8.6 | 0.0 | 24.5 | 1.8 |
| 2 0 4 | 1.9453 | 46.65 | 2 | 12.9 | 0.0 | 34.3 | 3.6 |
| 0 1 8 | 1.9373 | 46.86 | 2 | 26.4 | 0.1 | 26.8 | 2.2 |
| 2 1 −4 | 1.9134 | 47.48 | 2 | 10.8 | 0.0 | 31.6 | 2.9 |
| 2 2 −3 | 1.8832 | 48.29 | 2 | 29.7 | 0.1 | 34.5 | 3.4 |
| 2 1 6 | 1.8818 | 48.33 | 2 | 6.0 | 0.0 | 33.7 | 3.3 |
| 0 2 −6 | 1.8812 | 48.34 | 2 | 7.8 | 0.0 | 43.8 | 5.5 |
| −1 1 6 | 1.8658 | 48.77 | 2 | 21.3 | 0.0 | 37.7 | 4.0 |
| 2 0 5 | 1.8601 | 48.93 | 2 | 19.8 | 0.0 | 24.7 | 1.7 |
| 2 2 5 | 1.8477 | 49.28 | 2 | 18.4 | 0.0 | 31.6 | 2.8 |
| 1 2 7 | 1.8458 | 49.33 | 2 | 23.4 | 0.1 | 39.7 | 4.4 |
| 1 3 0 | 1.8177 | 50.15 | 2 | 25.0 | 0.1 | 44.0 | 5.2 |
| 1 −2 1 | 1.8176 | 50.15 | 2 | 17.6 | 0.0 | 35.3 | 3.4 |
| 1 −2 0 | 1.8156 | 50.21 | 2 | 14.2 | 0.0 | 37.2 | 3.7 |
| 1 3 1 | 1.8130 | 50.29 | 2 | 12.3 | 0.0 | 26.3 | 1.9 |
| 1 3 −1 | 1.8018 | 50.62 | 2 | 12.3 | 0.0 | 28.4 | 2.1 |
| 1 −2 2 | 1.7990 | 50.71 | 2 | 18.8 | 0.0 | 36.9 | 3.6 |
| 2 1 −5 | 1.7949 | 50.83 | 2 | 8.4 | 0.0 | 32.8 | 2.8 |
| 2 0 −4 | 1.7791 | 51.31 | 2 | 21.0 | 0.0 | 29.8 | 2.3 |
| 0 1 −9 | 1.7736 | 51.48 | 2 | 56.1 | 0.3 | 36.9 | 3.5 |
| 1 3 −2 | 1.7668 | 51.69 | 2 | 1.5 | 0.0 | 28.9 | 2.1 |
| 2 1 7 | 1.7636 | 51.80 | 2 | 13.8 | 0.0 | 27.6 | 2.0 |
| 0 1 9 | 1.7517 | 52.18 | 2 | 48.9 | 0.2 | 41.8 | 4.4 |
| −1 1 7 | 1.7250 | 53.05 | 2 | 24.5 | 0.1 | 34.2 | 2.9 |
| 1 2 8 | 1.7068 | 53.65 | 2 | 19.1 | 0.0 | 32.9 | 2.6 |
| 0 0 10 | 1.6973 | 53.98 | 2 | 26.8 | 0.1 | 29.0 | 2.0 |
| 2 2 −5 | 1.6936 | 54.11 | 2 | 47.8 | 0.2 | 43.5 | 4.5 |
| 2 0 −5 | 1.6816 | 54.53 | 2 | 10.1 | 0.0 | 27.0 | 1.7 |
| 2 3 1 | 1.6800 | 54.58 | 2 | 0.5 | 0.0 | 29.3 | 2.0 |
| 2 −1 0 | 1.6735 | 54.81 | 2 | 16.1 | 0.0 | 31.7 | 2.4 |
| 2 0 7 | 1.6680 | 55.01 | 2 | 50.8 | 0.2 | 49.8 | 5.8 |
| 2 3 −1 | 1.6562 | 55.43 | 2 | 8.8 | 0.0 | 30.8 | 2.2 |
| 0 3 0 | 1.6515 | 55.61 | 2 | 11.9 | 0.0 | 34.1 | 2.6 |
| 2 3 3 | 1.6400 | 56.03 | 2 | 55.6 | 0.2 | 27.4 | 1.7 |
| 0 3 −2 | 1.6268 | 56.52 | 2 | 38.2 | 0.1 | 48.8 | 5.3 |
| 2 3 −2 | 1.6220 | 56.71 | 2 | 8.7 | 0.0 | 29.8 | 2.0 |
| 1 2 −8 | 1.6206 | 56.76 | 2 | 5.0 | 0.0 | 29.4 | 1.9 |
| −2 1 2 | 1.6122 | 57.08 | 2 | 77.1 | 0.4 | 38.8 | 3.3 |
| 2 −1 4 | 1.6117 | 57.10 | 2 | 11.7 | 0.0 | 34.5 | 2.6 |
| 1 −1 9 | 1.6047 | 57.37 | 2 | 13.4 | 0.0 | 38.8 | 3.3 |
| 0 1 10 | 1.5966 | 57.69 | 2 | 55.2 | 0.2 | 46.6 | 4.7 |
| 2 2 −6 | 1.5964 | 57.70 | 2 | 60.0 | 0.3 | 47.1 | 4.8 |
| 0 3 −3 | 1.5934 | 57.82 | 2 | 53.4 | 0.2 | 51.8 | 5.8 |
| 0 3 3 | 1.5774 | 58.46 | 2 | 20.9 | 0.0 | 45.9 | 4.5 |
| 2 3 −3 | 1.5761 | 58.52 | 2 | 14.0 | 0.0 | 47.6 | 4.8 |
| 2 0 8 | 1.5713 | 58.71 | 2 | 52.3 | 0.2 | 41.6 | 3.6 |
| −2 1 3 | 1.5636 | 59.03 | 2 | 81.8 | 0.5 | 38.8 | 3.1 |
| 2 −1 5 | 1.5631 | 59.05 | 2 | 1.2 | 0.0 | 40.2 | 3.4 |
| 2 2 8 | 1.5588 | 59.23 | 2 | 22.2 | 0.0 | 32.7 | 2.2 |
| 2 3 5 | 1.5484 | 59.67 | 2 | 59.3 | 0.2 | 42.9 | 3.8 |
| 0 2 9 | 1.4872 | 62.39 | 2 | 7.7 | 0.0 | 42.7 | 3.5 |
| 0 3 5 | 1.4743 | 63.00 | 2 | 34.7 | 0.1 | 31.8 | 1.9 |
| 2 1 −8 | 1.4683 | 63.29 | 2 | 10.1 | 0.0 | 31.6 | 1.9 |
| 2 2 9 | 1.4665 | 63.37 | 2 | 26.4 | 0.0 | 30.7 | 1.8 |
| 2 3 −5 | 1.4612 | 63.63 | 2 | 3.7 | 0.0 | 34.0 | 2.2 |
| 2 −1 7 | 1.4452 | 64.42 | 2 | 15.7 | 0.0 | 43.7 | 3.5 |
| 2 1 10 | 1.4426 | 64.55 | 2 | 8.6 | 0.0 | 42.0 | 3.2 |
| 2 2 −8 | 1.4132 | 66.06 | 2 | 55.6 | 0.2 | 47.3 | 3.9 |
| −1 2 7 | 1.4110 | 66.17 | 2 | 40.7 | 0.1 | 32.4 | 1.8 |
| 3 2 −3 | 1.4098 | 66.24 | 2 | 22.9 | 0.0 | 37.6 | 2.5 |
| 1 3 8 | 1.4008 | 66.72 | 2 | 53.0 | 0.2 | 30.8 | 1.6 |
| 2 3 −6 | 1.3980 | 66.87 | 2 | 18.5 | 0.0 | 31.0 | 1.7 |
| 1 0 −11 | 1.3946 | 67.06 | 2 | 5.1 | 0.0 | 52.6 | 4.8 |
| 3 1 6 | 1.3930 | 67.14 | 2 | 23.7 | 0.0 | 49.0 | 4.1 |
| 2 0 10 | 1.3907 | 67.27 | 2 | 36.8 | 0.1 | 52.2 | 4.7 |
| 1 1 12 | 1.3803 | 67.85 | 2 | 4.3 | 0.0 | 59.1 | 5.9 |
| 2 2 10 | 1.3796 | 67.88 | 2 | 38.8 | 0.1 | 40.8 | 2.8 |
| 2 1 −9 | 1.3751 | 68.14 | 2 | 15.6 | 0.0 | 38.9 | 2.6 |
| 3 2 −4 | 1.3656 | 68.67 | 2 | 7.0 | 0.0 | 47.7 | 3.8 |
| 2 1 11 | 1.3516 | 69.49 | 2 | 24.8 | 0.0 | 45.4 | 3.4 |
| 3 1 7 | 1.3469 | 69.77 | 2 | 9.3 | 0.0 | 31.8 | 1.7 |

### Limits

Texture, absorption, anomalous scattering and diffuse scattering are left out. No thermal factors or expansion could be calculated for F2, since too many of its interpolated phonons in the learned potential are imaginary. Each ordering is periodic, so lines that come only from its order would be weaker, broader or absent in a disordered sample. Ordinary hydrogen gives neutrons a large incoherent background, and the deuteride's strengths would differ.
